# Simulated properties of SrLi2ThO4, polymorph F1 (part 2 of 2)

The nominal charges in SrLi2ThO4 are Sr +2, Li +1, Th +4 and O -2. A structure search gave the polymorphs and their orderings their names. “The learned potential” is the interatomic potential of that search. PET-MAD and PET-OMat are open learned potentials, and are named wherever they're used. These logs supplement a report on the compound, whose other calculations supply the inputs that aren't derived here.

F1-1, one ordering of polymorph F1, as relaxed in r²SCAN+rVV10 with no U, in fractional coordinates:
P-1; a 5.809, b 5.839, c 6.208, α 93.7, β 90.2, γ 101.7
Sr 2i 0.205 0.329 0.427
Li 2i 0.623 0.095 0.364
Li 2i 0.678 0.708 0.148
Th 2i 0.203 0.802 0.063
O 2i 0.916 0.508 0.211
O 2i 0.085 0.000 0.769
O 2i 0.568 0.248 0.639
O 2i 0.437 0.196 0.120
Sr has 7 O at 2.51–2.94 Å; Li has 4 O at 1.93–2.08 Å; Th has 7 O at 2.34–2.43 Å.
By those neighbours, the Sr polyhedra share edges with one another and form sheets; the Li polyhedra share corners and edges with one another and form chains; the Th polyhedra share edges with one another and form sheets. All the bonds between cations and anions together form a three-dimensional network.

A calculation below may use another cell or other axes, or relax the structure again.

## Optical transitions of the defects in polymorph F1 of SrLi₂ThO₄

Light moves an electron faster than the atoms can follow. So a defect absorbs at its level's distance from a band plus the energy by which its new charge then relaxes, and emits at that distance less the relaxation of its old one. Each of those relaxation energies needs one charge calculated with the atoms where the other charge had left them.

The supercell of 96 atoms, the settings of VASP's r²SCAN+rVV10, the formation energy and the crystal's chemical potentials are those of the native point defects. There the perfect cell's energy was −1684.9317 eV, and HSE06's band edges gave E_v = 1.971 eV and a gap of 5.60 eV.

In such a cell the atoms screen the old charge q′, and only the electrons screen the new one, q. A unit charge's images cost 0.5147 eV with the electronic permittivity (as DFT gave it for the dielectric response, with principal values of 3.60, 3.78 and 3.84) and 0.1301 eV with the static one, so the relaxed atoms hold a charge p = −q′(1 − 0.1301/0.5147). After Gake, Kumagai, Freysoldt and Oba, the correction is then the old charge's own, less 0.5147(q′ + p)², plus 0.5147(q + p)², less (q + p)C + (q − q′)C′. C is the constant by which the sudden change of potential at the far atoms differs from a point charge's, and C′ is the old charge's such constant, from its table. That point charge is put on the atom with the largest share of the orbital, if that is over a quarter, and otherwise on the defect. A transition's error bar has those two constants' scatter and the two states' change with k. Levels in the gap were taken with common defects first. The list needn't be complete, and some of its defects may be rare.

### The O interstitial (0/−1)

Among the native defects, the two relaxed states gave these values.

| State | E_defect − E_perfect (eV) | Far atoms' constant (V) | E_corr (eV) | E_f against the pure elements, at E_F = 0 (eV) |
|---|---|---|---|---|
| O interstitial at 0 | −5.537 | 0.000 | 0.000 | 0.14 |
| O interstitial at −1 | −1.243 | −0.042 | 0.088 | 2.55 |

At charge 0, with the atoms of charge −1, VASP ended with these iterations and levels, in eV.

```
       N       E                     dE             d eps       ncg     rms          rms(c)
...
DAV:   8    -0.168885679478E+04    0.82205E-02   -0.16628E-01   792   0.698E-01    0.600E-01
DAV:   9    -0.168885807708E+04   -0.12823E-02   -0.33503E-02   744   0.347E-01    0.463E-01
DAV:  10    -0.168885890394E+04   -0.82686E-03   -0.36609E-02   832   0.245E-01    0.533E-01
DAV:  11    -0.168885731762E+04    0.15863E-02   -0.79744E-03   568   0.126E-01    0.198E-01
DAV:  12    -0.168885742335E+04   -0.10573E-03   -0.58264E-03   528   0.112E-01    0.139E-01
DAV:  13    -0.168885732822E+04    0.95133E-04   -0.11873E-03   376   0.627E-02
   1 F= -.16888573E+04 E0= -.16888573E+04  d E =-.301784E-16

  free  energy   TOTEN  =     -1688.85732822 eV
  energy  without entropy=    -1688.85732822  energy(sigma->0) =    -1688.85732822

 k-point     1 :       0.2300    0.2700   -0.2500
  band No.  band energies     occupation
    286       2.4161      2.00000
    287       2.4303      2.00000
    288       2.4481      2.00000
    289       2.4601      2.00000
    290       2.4890      2.00000
    291       2.6365      2.00000
    292       2.8771      0.00000
    293       7.5641      0.00000
    294       7.6072      0.00000
    295       7.6637      0.00000
    296       7.7008      0.00000
    297       7.7379      0.00000
```

This single point took 4 min of wall time on 16 CPU cores. Its potentials at the atoms were these, and are compared with those of the old charge's relaxed cell. Its atoms are Li 1 to 24, O 25 to 73, Sr 74 to 85 and Th 86 to 97.

```
       1 -26.1325       2 -25.9569       3 -26.0069       4 -25.9711       5 -25.9204
       6 -25.9429       7 -25.9652       8 -25.9299       9 -25.9448      10 -26.2408
      11 -26.0433      12 -26.0039      13 -25.9685      14 -25.9481      15 -25.9336
      16 -25.9598      17 -25.8306      18 -26.0378      19 -25.9416      20 -25.7309
      21 -26.0076      22 -25.7566      23 -25.9403      24 -25.9026      25 -73.8865
      26 -73.7086      27 -73.6518      28 -73.6749      29 -73.6460      30 -73.4671
      31 -73.7353      32 -73.6598      33 -73.8401      34 -73.7170      35 -73.5163
      36 -73.6918      37 -73.6781      38 -73.4869      39 -73.8331      40 -73.7121
      41 -73.6814      42 -73.7247      43 -73.4704      44 -73.6535      45 -73.6916
      46 -73.7638      47 -73.7074      48 -73.8687      49 -73.7865      50 -73.8659
      51 -73.5061      52 -73.6742      53 -73.7324      54 -73.5261      55 -73.7512
      56 -73.8575      57 -73.6372      58 -73.7400      59 -73.4700      60 -73.6731
      61 -74.8735      62 -73.5342      63 -73.6110      64 -73.6374      65 -73.6720
      66 -73.6129      67 -73.5566      68 -75.2432      69 -73.6696      70 -73.4275
      71 -73.7439      72 -73.6283      73 -75.2182      74 -39.7388      75 -39.8442
      76 -39.8777      77 -39.8827      78 -39.8455      79 -39.7282      80 -39.8659
      81 -39.8889      82 -39.8820      83 -40.0183      84 -40.0593      85 -39.8984
      86 -65.6584      87 -65.8211      88 -65.6488      89 -65.6598      90 -65.8708
      91 -65.6799      92 -65.6605      93 -65.6565      94 -65.6330      95 -66.0216
      96 -65.9694      97 -65.6202
```

Here p = 0.747, and C = 0.115 V with a scatter of 0.069 V, so the correction is 0.088 − 0.5147 × (−0.253)² + 0.5147 × (0.747)² − (0.747)(0.115) − (+1)(−0.042) = +0.299 eV. Charge 0 then relaxes by (−1688.8573 + (0.299)) − (−1690.4685 + (0.000)) = 1.91 eV.

At charge −1, with the atoms of charge 0, VASP ended with these iterations and levels, in eV.

```
       N       E                     dE             d eps       ncg     rms          rms(c)
...
DAV:  14    -0.168310888729E+04    0.38317E-03   -0.96465E-02  1536   0.519E-01    0.110E+00
DAV:  15    -0.168310622517E+04    0.26621E-02   -0.30256E-02  1472   0.341E-01    0.294E-01
DAV:  16    -0.168310731634E+04   -0.10912E-02   -0.94627E-03  1488   0.172E-01    0.354E-01
DAV:  17    -0.168310694522E+04    0.37112E-03   -0.12524E-03   808   0.767E-02    0.165E-01
DAV:  18    -0.168310699983E+04   -0.54610E-04   -0.21836E-03  1040   0.718E-02    0.964E-02
DAV:  19    -0.168310697179E+04    0.28037E-04   -0.23261E-04   744   0.422E-02
   1 F= -.16831070E+04 E0= -.16831069E+04  d E =-.159371E-03  mag=     1.0000

  free  energy   TOTEN  =     -1683.10697179 eV
  energy  without entropy=    -1683.10681242  energy(sigma->0) =    -1683.10689211

 spin component 1
 k-point     1 :       0.2300    0.2700   -0.2500
  band No.  band energies     occupation
    287       2.4744      1.00000
    288       2.5292      1.00000
    289       2.6361      1.00000
    290       2.9006      1.00000
    291       3.2699      1.00000
    292       7.4665      0.99824
    293       7.5491      0.00176
    294       7.5813      0.00000
    295       7.6246      0.00000
    296       7.6581      0.00000
    297       7.6886      0.00000
    298       7.7322      0.00000
 spin component 2
 k-point     1 :       0.2300    0.2700   -0.2500
  band No.  band energies     occupation
    286       2.4574      1.00000
    287       2.4798      1.00000
    288       2.5336      1.00000
    289       2.6427      1.00000
    290       3.0340      1.00000
    291       3.4294      1.00000
    292       7.5631      0.00000
    293       7.5953      0.00000
    294       7.6496      0.00000
    295       7.6777      0.00000
    296       7.6929      0.00000
    297       7.7483      0.00000
```

This single point took 3 min of wall time on 16 CPU cores. Its potentials at the atoms were these, and are compared with those of the old charge's relaxed cell. Its atoms are Li 1 to 24, O 25 to 73, Sr 74 to 85 and Th 86 to 97.

```
       1 -26.1672       2 -26.1871       3 -25.9977       4 -26.0150       5 -25.9505
       6 -26.1028       7 -26.1428       8 -26.0966       9 -26.1553      10 -26.0808
      11 -25.9007      12 -26.0501      13 -26.1464      14 -25.9300      15 -26.0307
      16 -26.0755      17 -25.9882      18 -26.0118      19 -26.1331      20 -25.2982
      21 -25.6398      22 -25.8715      23 -25.6760      24 -26.0607      25 -73.7465
      26 -73.8548      27 -73.6200      28 -73.7418      29 -73.8208      30 -73.6129
      31 -73.8318      32 -73.7218      33 -73.7383      34 -73.7638      35 -73.6148
      36 -73.6221      37 -73.6533      38 -73.6684      39 -73.7477      40 -73.7351
      41 -73.7519      42 -73.8140      43 -73.5564      44 -73.7862      45 -73.7098
      46 -73.3401      47 -73.8693      48 -73.7240      49 -73.6379      50 -73.7028
      51 -73.7028      52 -73.7169      53 -73.5293      54 -73.6513      55 -73.6580
      56 -73.7382      57 -73.7408      58 -73.6755      59 -73.4256      60 -73.7703
      61 -73.5001      62 -73.6566      63 -73.7004      64 -73.5033      65 -73.5770
      66 -73.8066      67 -73.5142      68 -74.8181      69 -73.7791      70 -73.2597
      71 -73.6617      72 -73.7391      73 -74.2671      74 -39.8592      75 -39.9789
      76 -39.9645      77 -39.9663      78 -39.9633      79 -39.7721      80 -39.9847
      81 -40.0102      82 -40.0045      83 -39.9463      84 -39.7706      85 -39.9753
      86 -65.6709      87 -65.6543      88 -65.7896      89 -65.6564      90 -65.3556
      91 -65.6185      92 -65.7732      93 -65.7878      94 -65.6821      95 -65.6549
      96 -65.5432      97 -65.6336
```

Here p = 0.000, and C = −0.108 V with a scatter of 0.047 V, so the correction is 0.000 − 0.5147 × (0.000)² + 0.5147 × (−1.000)² − (−1.000)(−0.108) − (−1)(0.000) = +0.406 eV. Charge −1 then relaxes by (−1683.1069 + (0.406)) − (−1686.1747 + (0.088)) = 3.39 eV.

The level is the difference of the two formation energies, 2.55 − (0.14) = 2.41 eV above the valence band. Between the two relaxed structures the atoms move by ΔQ = √(Σ m Δr²) = 4.76 amu^½ Å, and the furthest by 0.64 Å. ΔQ counts only the supercell's atoms, so the frequency takes the relaxation energies E′ before any correction, 1.611 eV at charge 0 and 3.068 eV at −1. Taking that one coordinate as harmonic, ħω = ħ√(2E′)/ΔQ is then 24.4 and 33.7 meV. The Huang–Rhys factors, the corrected energies over those, are 78.3 and 100.6. An emission band's width is √(8 ln 2) S_g ħω_g √(coth(ħω_e/2kT)/S_e), where g is the state that it ends in and e the one that it starts from.

| The carrier comes from or goes to the | Zero-phonon line (eV) | Absorption (eV) | Emission (eV) | Width at 300 K (eV) |
|---|---|---|---|---|
| conduction band | 5.60 − 2.41 = 3.19 | 3.19 + 1.91 = 5.10 ± 0.07 | 3.19 − 3.39 = −0.20 ± 0.05 (so no light) |  |
| valence band | 2.41 | 2.41 + 3.39 = 5.80 ± 0.05 | 2.41 − 1.91 = 0.50 ± 0.07 | 0.59 |

### The O interstitial (−1/−2)

Among the native defects, the two relaxed states gave these values.

| State | E_defect − E_perfect (eV) | Far atoms' constant (V) | E_corr (eV) | E_f against the pure elements, at E_F = 0 (eV) |
|---|---|---|---|---|
| O interstitial at −1 | −1.243 | −0.042 | 0.088 | 2.55 |
| O interstitial at −2 | 2.874 | −0.043 | 0.433 | 5.04 |

At charge −1, with the atoms of charge −2, VASP ended with these iterations and levels, in eV.

```
       N       E                     dE             d eps       ncg     rms          rms(c)
...
DAV:  12    -0.168524333236E+04   -0.40396E-02   -0.34543E-01  1696   0.992E-01    0.487E+00
DAV:  13    -0.168522765550E+04    0.15677E-01   -0.13242E-01  1464   0.774E-01    0.409E+00
DAV:  14    -0.168522447233E+04    0.31832E-02   -0.54786E-02  1512   0.552E-01    0.227E+00
DAV:  15    -0.168521950490E+04    0.49674E-02   -0.63713E-02  1400   0.548E-01    0.809E-01
DAV:  16    -0.168521806860E+04    0.14363E-02   -0.15412E-02  1352   0.263E-01    0.367E-01
DAV:  17    -0.168521801124E+04    0.57361E-04   -0.17835E-03  1216   0.849E-02
   1 F= -.16852180E+04 E0= -.16852180E+04  d E =-.305556E-15  mag=     1.0000

  free  energy   TOTEN  =     -1685.21801124 eV
  energy  without entropy=    -1685.21801124  energy(sigma->0) =    -1685.21801124

 spin component 1
 k-point     1 :       0.2300    0.2700   -0.2500
  band No.  band energies     occupation
    287       2.4153      1.00000
    288       2.4303      1.00000
    289       2.4475      1.00000
    290       2.4857      1.00000
    291       2.5161      1.00000
    292       2.6929      1.00000
    293       7.5223      0.00000
    294       7.6047      0.00000
    295       7.6426      0.00000
    296       7.6806      0.00000
    297       7.7415      0.00000
    298       7.7676      0.00000
 spin component 2
 k-point     1 :       0.2300    0.2700   -0.2500
  band No.  band energies     occupation
    286       2.4298      1.00000
    287       2.4415      1.00000
    288       2.4760      1.00000
    289       2.4996      1.00000
    290       2.5417      1.00000
    291       2.6812      1.00000
    292       2.9293      0.00000
    293       7.5261      0.00000
    294       7.6073      0.00000
    295       7.6455      0.00000
    296       7.6832      0.00000
    297       7.7451      0.00000
```

This single point took 5 min of wall time on 16 CPU cores. Its potentials at the atoms were these, and are compared with those of the old charge's relaxed cell. Its atoms are Li 1 to 24, O 25 to 73, Sr 74 to 85 and Th 86 to 97.

```
       1 -26.2229       2 -26.0089       3 -26.0952       4 -25.9346       5 -25.8726
       6 -25.9334       7 -25.9952       8 -25.9017       9 -25.9758      10 -26.3671
      11 -26.0858      12 -26.0653      13 -26.0347      14 -25.9252      15 -25.8760
      16 -25.9642      17 -25.8866      18 -25.8704      19 -25.9526      20 -25.8052
      21 -25.9430      22 -25.7100      23 -26.1156      24 -25.8647      25 -73.8374
      26 -73.7370      27 -73.5255      28 -73.6358      29 -73.6370      30 -73.5219
      31 -73.7279      32 -73.6625      33 -73.7476      34 -73.7144      35 -73.5163
      36 -73.5506      37 -73.7025      38 -73.4977      39 -73.8327      40 -73.6889
      41 -73.6816      42 -73.7365      43 -73.4911      44 -73.6226      45 -73.6651
      46 -73.5984      47 -73.7158      48 -73.7923      49 -73.8080      50 -73.8565
      51 -73.5179      52 -73.7063      53 -73.6153      54 -73.5083      55 -73.7819
      56 -73.7875      57 -73.6032      58 -73.6878      59 -73.5622      60 -73.6610
      61 -74.3556      62 -73.5168      63 -73.4818      64 -73.7812      65 -73.8663
      66 -73.5043      67 -73.5700      68 -74.6718      69 -73.6941      70 -73.4419
      71 -73.7548      72 -73.5711      73 -74.5455      74 -39.7556      75 -39.8037
      76 -39.9086      77 -39.9088      78 -39.7583      79 -39.6843      80 -39.8969
      81 -39.8775      82 -39.8958      83 -39.9928      84 -40.1299      85 -39.9606
      86 -65.7063      87 -65.6700      88 -65.6457      89 -65.6309      90 -65.7337
      91 -65.7252      92 -65.6102      93 -65.6660      94 -65.5928      95 -66.1736
      96 -66.0563      97 -65.5818
```

Here p = 1.495, and C = 0.074 V with a scatter of 0.044 V, so the correction is 0.433 − 0.5147 × (−0.505)² + 0.5147 × (0.495)² − (0.495)(0.074) − (+1)(−0.043) = +0.435 eV. Charge −1 then relaxes by (−1685.2180 + (0.435)) − (−1686.1747 + (0.088)) = 1.30 eV.

At charge −2, with the atoms of charge −1, VASP ended with these iterations and levels, in eV.

```
       N       E                     dE             d eps       ncg     rms          rms(c)
DAV:   1    -0.168079048266E+04   -0.16808E+04   -0.56468E-04   352   0.452E-02    0.202E-02
DAV:   2    -0.168079049687E+04   -0.14209E-04   -0.19083E-04   352   0.291E-02    0.238E-02
DAV:   3    -0.168079050856E+04   -0.11689E-04   -0.93733E-05   352   0.216E-02
   1 F= -.16807905E+04 E0= -.16807905E+04  d E =-.952054E-30

  free  energy   TOTEN  =     -1680.79050856 eV
  energy  without entropy=    -1680.79050856  energy(sigma->0) =    -1680.79050856

 k-point     1 :       0.2300    0.2700   -0.2500
  band No.  band energies     occupation
    287       2.6840      2.00000
    288       2.7400      2.00000
    289       2.9259      2.00000
    290       3.7627      2.00000
    291       4.2403      2.00000
    292       5.8139      2.00000
    293       7.4527      0.00000
    294       7.4885      0.00000
    295       7.5346      0.00000
    296       7.5726      0.00000
    297       7.6455      0.00000
    298       7.6680      0.00000
```

This single point took 7 min of wall time on 16 CPU cores. Its potentials at the atoms were these, and are compared with those of the old charge's relaxed cell. Its atoms are Li 1 to 24, O 25 to 73, Sr 74 to 85 and Th 86 to 97.

```
       1 -26.3236       2 -26.3427       3 -26.2071       4 -26.0477       5 -25.9524
       6 -26.2264       7 -26.3074       8 -26.1297       9 -26.3202      10 -26.3186
      11 -26.0065      12 -26.2290      13 -26.2185      14 -25.9424      15 -26.0967
      16 -26.2741      17 -25.9248      18 -25.7304      19 -26.2512      20 -24.5931
      21 -25.4316      22 -25.8408      23 -24.7975      24 -26.1753      25 -73.8577
      26 -74.0062      27 -73.5296      28 -73.8537      29 -73.9433      30 -73.6999
      31 -73.9756      32 -73.8770      33 -73.8837      34 -73.7376      35 -73.7540
      36 -73.4778      37 -73.8553      38 -73.8297      39 -73.7631      40 -73.5908
      41 -73.8817      42 -73.9475      43 -73.6741      44 -73.9251      45 -73.8363
      46 -73.3410      47 -74.0096      48 -73.8778      49 -73.5615      50 -73.7085
      51 -73.8296      52 -73.8448      53 -73.4157      54 -73.7543      55 -73.6548
      56 -73.8464      57 -73.8390      58 -73.6567      59 -73.1251      60 -73.9067
      61 -72.9178      62 -73.6705      63 -73.6573      64 -73.3636      65 -73.4195
      66 -73.6517      67 -73.6044      68 -72.5546      69 -73.9026      70 -73.0586
      71 -73.6282      72 -73.7861      73 -70.7999      74 -39.8802      75 -40.0636
      76 -40.0772      77 -40.1363      78 -40.0158      79 -39.8109      80 -40.1268
      81 -40.0447      82 -40.0375      83 -39.8593      84 -39.6433      85 -40.0379
      86 -65.7287      87 -65.4513      88 -65.9659      89 -65.8825      90 -65.2867
      91 -65.7013      92 -65.8868      93 -65.9597      94 -65.7943      95 -65.3407
      96 -65.3303      97 -65.7768
```

Here p = 0.747, and C = −0.018 V with a scatter of 0.031 V, so the correction is 0.088 − 0.5147 × (−0.253)² + 0.5147 × (−1.253)² − (−1.253)(−0.018) − (−1)(−0.042) = +0.799 eV. Charge −2 then relaxes by (−1680.7905 + (0.799)) − (−1682.0580 + (0.433)) = 1.63 eV.

The level is the difference of the two formation energies, 5.04 − (2.55) = 2.49 eV above the valence band. Between the two relaxed structures the atoms move by ΔQ = √(Σ m Δr²) = 4.55 amu^½ Å, and the furthest by 0.25 Å. ΔQ counts only the supercell's atoms, so the frequency takes the relaxation energies E′ before any correction, 0.957 eV at charge −1 and 1.268 eV at −2. Taking that one coordinate as harmonic, ħω = ħ√(2E′)/ΔQ is then 19.7 and 22.6 meV. The Huang–Rhys factors, the corrected energies over those, are 66.3 and 72.2. An emission band's width is √(8 ln 2) S_g ħω_g √(coth(ħω_e/2kT)/S_e), where g is the state that it ends in and e the one that it starts from.

| The carrier comes from or goes to the | Zero-phonon line (eV) | Absorption (eV) | Emission (eV) | Width at 300 K (eV) |
|---|---|---|---|---|
| conduction band | 5.60 − 2.49 = 3.11 | 3.11 + 1.30 = 4.41 ± 0.08 | 3.11 − 1.63 = 1.48 ± 0.06 | 0.78 |
| valence band | 2.49 | 2.49 + 1.63 = 4.12 ± 0.06 | 2.49 − 1.30 = 1.19 ± 0.08 | 0.56 |

### The Li interstitial (+1/0)

Among the native defects, the two relaxed states gave these values.

| State | E_defect − E_perfect (eV) | Far atoms' constant (V) | E_corr (eV) | E_f against the pure elements, at E_F = 0 (eV) |
|---|---|---|---|---|
| Li interstitial at +1 | −7.579 | −0.028 | 0.158 | −3.14 |
| Li interstitial at 0 | −0.357 | 0.000 | 0.000 | 1.96 |

At charge +1, with the atoms of charge 0, VASP ended with these iterations and levels, in eV.

```
       N       E                     dE             d eps       ncg     rms          rms(c)
...
DAV:   3    -0.169176356266E+04    0.40438E-01   -0.18298E+00   800   0.267E+00    0.499E+00
DAV:   4    -0.169173584018E+04    0.27722E-01   -0.26330E-01   736   0.111E+00    0.411E+00
DAV:   5    -0.169174034397E+04   -0.45038E-02   -0.41100E-02   704   0.461E-01    0.204E+00
DAV:   6    -0.169172981326E+04    0.10531E-01   -0.70200E-02   664   0.486E-01    0.282E-01
DAV:   7    -0.169172927087E+04    0.54239E-03   -0.11987E-02   784   0.238E-01    0.547E-01
DAV:   8    -0.169172927443E+04   -0.35564E-05   -0.81503E-04   392   0.836E-02
   1 F= -.16917293E+04 E0= -.16917293E+04  d E =-.161379E-13

  free  energy   TOTEN  =     -1691.72927443 eV
  energy  without entropy=    -1691.72927443  energy(sigma->0) =    -1691.72927443

 k-point     1 :       0.2300    0.2700   -0.2500
  band No.  band energies     occupation
    283       2.4640      2.00000
    284       2.5061      2.00000
    285       2.5306      2.00000
    286       2.5512      2.00000
    287       2.6021      2.00000
    288       2.7606      2.00000
    289       6.4093      0.00000
    290       7.3967      0.00000
    291       7.4978      0.00000
    292       7.6342      0.00000
    293       7.6565      0.00000
    294       7.7267      0.00000
```

This single point took 2 min of wall time on 16 CPU cores. Its potentials at the atoms were these, and are compared with those of the old charge's relaxed cell. Its atoms are Li 1 to 25, O 26 to 73, Sr 74 to 85 and Th 86 to 97.

```
       1 -25.9973       2 -25.8666       3 -25.9053       4 -25.9791       5 -26.1070
       6 -25.9482       7 -25.7468       8 -25.8617       9 -25.8422      10 -25.9797
      11 -25.9207      12 -25.9072      13 -25.8288      14 -26.0157      15 -25.8519
      16 -25.7946      17 -26.0041      18 -25.8630      19 -25.7678      20 -26.6054
      21 -26.0310      22 -26.3674      23 -26.9283      24 -25.9712      25 -26.7871
      26 -73.5582      27 -73.6606      28 -73.5109      29 -73.6237      30 -73.4625
      31 -73.5710      32 -73.6159      33 -73.6140      34 -73.5613      35 -73.9353
      36 -73.4843      37 -73.6366      38 -73.6208      39 -73.4567      40 -73.9726
      41 -74.2648      42 -73.5146      43 -73.5731      44 -73.4496      45 -73.4645
      46 -73.5326      47 -73.4596      48 -73.5666      49 -73.5990      50 -73.5991
      51 -73.7053      52 -73.3944      53 -73.5813      54 -73.7340      55 -73.4904
      56 -73.6939      57 -73.5605      58 -73.5715      59 -73.7114      60 -74.0825
      61 -73.5635      62 -74.2780      63 -73.5190      64 -73.6825      65 -73.7115
      66 -74.3798      67 -73.8277      68 -73.4804      69 -74.2961      70 -73.5554
      71 -73.8360      72 -73.8279      73 -73.5733      74 -39.8382      75 -39.6985
      76 -39.8551      77 -39.7718      78 -39.6553      79 -39.7613      80 -39.8094
      81 -39.8019      82 -39.8612      83 -40.4535      84 -39.9106      85 -39.9089
      86 -66.1096      87 -65.7435      88 -65.5307      89 -65.5328      90 -65.6658
      91 -65.6026      92 -65.5521      93 -65.4635      94 -65.6057      95 -66.4778
      96 -65.8698      97 -65.6934
```

Here p = 0.000, and C = 0.049 V with a scatter of 0.067 V, so the correction is 0.000 − 0.5147 × (0.000)² + 0.5147 × (1.000)² − (1.000)(0.049) − (+1)(0.000) = +0.466 eV. Charge +1 then relaxes by (−1691.7293 + (0.466)) − (−1692.5108 + (0.158)) = 1.09 eV.

At charge 0, with the atoms of charge +1, VASP ended with these iterations and levels, in eV.

```
       N       E                     dE             d eps       ncg     rms          rms(c)
...
DAV:  12    -0.168501521338E+04    0.74933E-03   -0.18631E-01  1808   0.760E-01    0.373E+00
DAV:  13    -0.168499818898E+04    0.17024E-01   -0.94123E-02  1464   0.694E-01    0.330E+00
DAV:  14    -0.168499722680E+04    0.96218E-03   -0.61545E-02  1560   0.529E-01    0.928E-01
DAV:  15    -0.168499572491E+04    0.15019E-02   -0.17388E-02  1328   0.311E-01    0.494E-01
DAV:  16    -0.168499543371E+04    0.29120E-03   -0.35456E-03  1392   0.130E-01    0.260E-01
DAV:  17    -0.168499539519E+04    0.38520E-04   -0.21599E-04   704   0.385E-02
   1 F= -.16849954E+04 E0= -.16849945E+04  d E =-.187331E-02  mag=     1.0000

  free  energy   TOTEN  =     -1684.99539519 eV
  energy  without entropy=    -1684.99352188  energy(sigma->0) =    -1684.99445854

 spin component 1
 k-point     1 :       0.2300    0.2700   -0.2500
  band No.  band energies     occupation
    284       2.4218      1.00000
    285       2.4385      1.00000
    286       2.4628      1.00000
    287       2.5227      1.00000
    288       2.6723      1.00000
    289       7.4979      0.97096
    290       7.5515      0.02904
    291       7.6013      0.00000
    292       7.6190      0.00000
    293       7.6954      0.00000
    294       7.7145      0.00000
    295       7.7308      0.00000
 spin component 2
 k-point     1 :       0.2300    0.2700   -0.2500
  band No.  band energies     occupation
    283       2.4181      1.00000
    284       2.4246      1.00000
    285       2.4413      1.00000
    286       2.4660      1.00000
    287       2.5256      1.00000
    288       2.6753      1.00000
    289       7.5782      0.00000
    290       7.6189      0.00000
    291       7.6493      0.00000
    292       7.6754      0.00000
    293       7.7353      0.00000
    294       7.7601      0.00000
```

This single point took 4 min of wall time on 16 CPU cores. Its potentials at the atoms were these, and are compared with those of the old charge's relaxed cell. Its atoms are Li 1 to 25, O 26 to 73, Sr 74 to 85 and Th 86 to 97.

```
       1 -26.0465       2 -26.0797       3 -26.0355       4 -26.0032       5 -26.1177
       6 -26.0201       7 -25.9664       8 -25.8937       9 -26.0814      10 -26.1481
      11 -26.0591      12 -26.0400      13 -26.0312      14 -26.0855      15 -25.9916
      16 -26.0338      17 -26.0879      18 -25.9553      19 -25.9310      20 -26.0834
      21 -26.0035      22 -26.2287      23 -25.7518      24 -26.1754      25 -26.3704
      26 -73.7242      27 -73.8164      28 -73.5831      29 -73.6277      30 -73.6792
      31 -73.6437      32 -73.7206      33 -73.6710      34 -73.6852      35 -73.7915
      36 -73.5185      37 -73.6310      38 -73.6617      39 -73.5948      40 -73.7891
      41 -73.6783      42 -73.6646      43 -73.7660      44 -73.6042      45 -73.7022
      46 -73.6932      47 -73.5967      48 -73.7953      49 -73.7203      50 -73.6584
      51 -73.7695      52 -73.6031      53 -73.7005      54 -73.7231      55 -73.6241
      56 -73.7903      57 -73.7173      58 -73.5920      59 -73.6971      60 -73.6502
      61 -73.6811      62 -73.6633      63 -73.5207      64 -73.6372      65 -73.6894
      66 -73.8084      67 -73.6869      68 -73.5476      69 -73.8871      70 -73.6541
      71 -73.5890      72 -73.7383      73 -73.7011      74 -39.9284      75 -39.9162
      76 -39.7847      77 -39.9030      78 -39.8479      79 -39.8708      80 -39.9418
      81 -39.8672      82 -39.9162      83 -39.8979      84 -39.9360      85 -39.9173
      86 -65.6747      87 -65.6541      88 -65.6246      89 -65.5980      90 -65.6558
      91 -65.6324      92 -65.6861      93 -65.6345      94 -65.5789      95 -65.6678
      96 -65.6212      97 -65.6843
```

Here p = −0.747, and C = −0.157 V with a scatter of 0.041 V, so the correction is 0.158 − 0.5147 × (0.253)² + 0.5147 × (−0.747)² − (−0.747)(−0.157) − (−1)(−0.028) = +0.267 eV. Charge 0 then relaxes by (−1684.9945 + (0.267)) − (−1685.2886 + (0.000)) = 0.56 eV. At these atoms the electron is spread widely enough to count as a band's, so the defect's own relaxation energy may be larger than this.

The level is the difference of the two formation energies, 1.96 − (−3.14) = 5.09 eV above the valence band. A carrier spread out at the other charge's atoms, so the marked energies may be only bounds, with no band shape.

| The carrier comes from or goes to the | Zero-phonon line (eV) | Absorption (eV) | Emission (eV) | Width at 300 K (eV) |
|---|---|---|---|---|
| conduction band | 5.60 − 5.09 = 0.51 | 0.51 + 1.09 = 1.60 ± 0.07 | 0.51 − 0.56 = −0.05 ± 0.05 or less (so no light) |  |
| valence band | 5.09 | 5.09 + 0.56 = 5.65 ± 0.05 or more | 5.09 − 1.09 = 4.00 ± 0.07 |  |

### The Li interstitial (0/−1)

Among the native defects, the two relaxed states gave these values.

| State | E_defect − E_perfect (eV) | Far atoms' constant (V) | E_corr (eV) | E_f against the pure elements, at E_F = 0 (eV) |
|---|---|---|---|---|
| Li interstitial at 0 | −0.357 | 0.000 | 0.000 | 1.96 |
| Li interstitial at −1 | 6.863 | −0.062 | 0.068 | 7.28 |

At charge 0, with the atoms of charge −1, VASP ended with these iterations and levels, in eV.

```
       N       E                     dE             d eps       ncg     rms          rms(c)
...
DAV:  12    -0.168483292752E+04    0.33119E-02   -0.18890E-01  1768   0.758E-01    0.392E+00
DAV:  13    -0.168481707011E+04    0.15857E-01   -0.81586E-02  1400   0.662E-01    0.378E+00
DAV:  14    -0.168481423990E+04    0.28302E-02   -0.65976E-02  1568   0.553E-01    0.129E+00
DAV:  15    -0.168481278591E+04    0.14540E-02   -0.18155E-02  1328   0.315E-01    0.315E-01
DAV:  16    -0.168481256535E+04    0.22056E-03   -0.34653E-03  1320   0.127E-01    0.118E-01
DAV:  17    -0.168481262590E+04   -0.60548E-04   -0.15988E-04   704   0.367E-02
   1 F= -.16848126E+04 E0= -.16848126E+04  d E =-.102275E-13  mag=     1.0000

  free  energy   TOTEN  =     -1684.81262590 eV
  energy  without entropy=    -1684.81262590  energy(sigma->0) =    -1684.81262590

 spin component 1
 k-point     1 :       0.2300    0.2700   -0.2500
  band No.  band energies     occupation
    284       2.4706      1.00000
    285       2.4990      1.00000
    286       2.5160      1.00000
    287       2.5775      1.00000
    288       2.7336      1.00000
    289       5.2446      1.00000
    290       7.0199      0.00000
    291       7.4893      0.00000
    292       7.5746      0.00000
    293       7.6533      0.00000
    294       7.7142      0.00000
    295       7.7633      0.00000
 spin component 2
 k-point     1 :       0.2300    0.2700   -0.2500
  band No.  band energies     occupation
    283       2.4347      1.00000
    284       2.4760      1.00000
    285       2.5019      1.00000
    286       2.5175      1.00000
    287       2.5813      1.00000
    288       2.7370      1.00000
    289       6.6950      0.00000
    290       7.3768      0.00000
    291       7.5441      0.00000
    292       7.6135      0.00000
    293       7.6676      0.00000
    294       7.7402      0.00000
```

This single point took 3 min of wall time on 16 CPU cores. Its potentials at the atoms were these, and are compared with those of the old charge's relaxed cell. Its atoms are Li 1 to 25, O 26 to 73, Sr 74 to 85 and Th 86 to 97.

```
       1 -26.0834       2 -25.9036       3 -25.9642       4 -25.9851       5 -26.1371
       6 -25.9408       7 -25.8263       8 -25.8470       9 -25.8963      10 -26.0404
      11 -25.9088      12 -25.9535      13 -25.8724      14 -25.9875      15 -25.9524
      16 -25.8831      17 -25.9252      18 -25.8006      19 -25.7958      20 -26.7659
      21 -25.9273      22 -26.3684      23 -26.7836      24 -25.9552      25 -26.8972
      26 -73.5833      27 -73.6573      28 -73.4338      29 -73.5970      30 -73.5040
      31 -73.5134      32 -73.6366      33 -73.6202      34 -73.6366      35 -73.7899
      36 -73.5306      37 -73.5390      38 -73.6111      39 -73.4686      40 -73.9673
      41 -74.0214      42 -73.5452      43 -73.6455      44 -73.4686      45 -73.5219
      46 -73.5824      47 -73.4411      48 -73.6140      49 -73.6606      50 -73.7913
      51 -73.7925      52 -73.4419      53 -73.5958      54 -73.6430      55 -73.5071
      56 -73.7284      57 -73.5946      58 -73.5672      59 -73.7628      60 -73.8448
      61 -73.6343      62 -74.1642      63 -73.5224      64 -73.7406      65 -73.9433
      66 -73.9795      67 -73.7637      68 -73.4952      69 -74.2323      70 -73.6084
      71 -74.0827      72 -73.7108      73 -73.6137      74 -39.7005      75 -39.6927
      76 -39.8211      77 -39.8442      78 -39.6910      79 -39.7362      80 -39.8277
      81 -39.8668      82 -39.9443      83 -40.2126      84 -40.0976      85 -39.8520
      86 -65.9952      87 -65.6306      88 -65.5737      89 -65.5392      90 -65.6558
      91 -65.7206      92 -65.5499      93 -65.5179      94 -65.5758      95 -66.0834
      96 -66.1304      97 -65.6435
```

Here p = 0.747, and C = 0.051 V with a scatter of 0.046 V, so the correction is 0.068 − 0.5147 × (−0.253)² + 0.5147 × (0.747)² − (0.747)(0.051) − (+1)(−0.062) = +0.347 eV. Charge 0 then relaxes by (−1684.8126 + (0.347)) − (−1685.2886 + (0.000)) = 0.82 eV.

At charge −1, with the atoms of charge 0, VASP ended with these iterations and levels, in eV.

```
       N       E                     dE             d eps       ncg     rms          rms(c)
...
DAV:   6    -0.167764167526E+04   -0.31639E-02   -0.10951E-01   680   0.531E-01    0.103E+00
DAV:   7    -0.167763845183E+04    0.32234E-02   -0.93982E-02   664   0.383E-01    0.538E-01
DAV:   8    -0.167763743677E+04    0.10151E-02   -0.87033E-03   752   0.219E-01    0.382E-01
DAV:   9    -0.167763759653E+04   -0.15976E-03   -0.24069E-03   664   0.101E-01    0.287E-01
DAV:  10    -0.167763726838E+04    0.32815E-03   -0.34784E-03   520   0.886E-02    0.936E-02
DAV:  11    -0.167763730179E+04   -0.33401E-04   -0.37494E-04   376   0.453E-02
   1 F= -.16776373E+04 E0= -.16776369E+04  d E =-.849670E-03

  free  energy   TOTEN  =     -1677.63730179 eV
  energy  without entropy=    -1677.63645211  energy(sigma->0) =    -1677.63687695

 k-point     1 :       0.2300    0.2700   -0.2500
  band No.  band energies     occupation
    284       2.4321      2.00000
    285       2.4409      2.00000
    286       2.4892      2.00000
    287       2.5237      2.00000
    288       2.6904      2.00000
    289       7.4140      1.98956
    290       7.4864      0.01044
    291       7.5917      0.00000
    292       7.6106      0.00000
    293       7.6351      0.00000
    294       7.6780      0.00000
    295       7.7218      0.00000
```

This single point took 1 min of wall time on 16 CPU cores. Its potentials at the atoms were these, and are compared with those of the old charge's relaxed cell. Its atoms are Li 1 to 25, O 26 to 73, Sr 74 to 85 and Th 86 to 97.

```
       1 -26.1595       2 -26.1393       3 -26.0935       4 -26.0370       5 -26.0009
       6 -26.0094       7 -26.0623       8 -25.7202       9 -26.1919      10 -26.3053
      11 -26.0911      12 -26.0466      13 -26.0829      14 -26.0578      15 -26.0940
      16 -26.1415      17 -25.9992      18 -25.7344      19 -25.9225      20 -25.9791
      21 -26.0377      22 -26.3163      23 -25.4085      24 -26.3032      25 -26.3284
      26 -73.7995      27 -73.8546      28 -73.5233      29 -73.7196      30 -73.7634
      31 -73.5361      32 -73.7731      33 -73.7160      34 -73.7474      35 -73.5821
      36 -73.5305      37 -73.4898      38 -73.6057      39 -73.6441      40 -73.6656
      41 -73.5117      42 -73.7711      43 -73.9228      44 -73.6599      45 -73.7911
      46 -73.8014      47 -73.6619      48 -73.9109      49 -73.7958      50 -73.6581
      51 -73.8164      52 -73.7251      53 -73.6477      54 -73.6565      55 -73.7252
      56 -73.8797      57 -73.7799      58 -73.5960      59 -73.7237      60 -73.4604
      61 -73.8191      62 -73.4195      63 -73.5416      64 -73.6950      65 -73.6230
      66 -73.4886      67 -73.6488      68 -73.6110      69 -73.7917      70 -73.7062
      71 -73.5529      72 -73.6806      73 -73.8221      74 -39.7500      75 -40.0008
      76 -39.7468      77 -40.0123      78 -39.9232      79 -39.9616      80 -40.0325
      81 -39.9796      82 -40.0183      83 -39.5520      84 -40.0538      85 -39.8064
      86 -65.4116      87 -65.4797      88 -65.6810      89 -65.6356      90 -65.7120
      91 -65.6834      92 -65.8412      93 -65.7951      94 -65.6769      95 -65.3041
      96 -65.4252      97 -65.7907
```

Here p = 0.000, and C = −0.124 V with a scatter of 0.054 V, so the correction is 0.000 − 0.5147 × (0.000)² + 0.5147 × (−1.000)² − (−1.000)(−0.124) − (−1)(0.000) = +0.390 eV. Charge −1 then relaxes by (−1677.6369 + (0.390)) − (−1678.0689 + (0.068)) = 0.75 eV. At these atoms the electron is spread widely enough to count as a band's, so the defect's own relaxation energy may be larger than this.

The level is the difference of the two formation energies, 7.28 − (1.96) = 5.32 eV above the valence band. A carrier spread out at the other charge's atoms, so the marked energies may be only bounds, with no band shape.

| The carrier comes from or goes to the | Zero-phonon line (eV) | Absorption (eV) | Emission (eV) | Width at 300 K (eV) |
|---|---|---|---|---|
| conduction band | 5.60 − 5.32 = 0.28 | 0.28 + 0.82 = 1.11 ± 0.08 | 0.28 − 0.75 = −0.47 ± 0.06 or less (so no light) |  |
| valence band | 5.32 | 5.32 + 0.75 = 6.07 ± 0.06 or more | 5.32 − 0.82 = 4.49 ± 0.08 |  |

### The O vacancy (+2/+1)

Among the native defects, the two relaxed states gave these values.

| State | E_defect − E_perfect (eV) | Far atoms' constant (V) | E_corr (eV) | E_f against the pure elements, at E_F = 0 (eV) |
|---|---|---|---|---|
| O vacancy at +2 | 1.672 | 0.038 | 0.444 | 0.38 |
| O vacancy at +1 | 6.826 | 0.044 | 0.086 | 3.21 |

At charge +2, with the atoms of charge +1, VASP ended with these iterations and levels, in eV.

```
       N       E                     dE             d eps       ncg     rms          rms(c)
...
DAV:   3    -0.168273423041E+04    0.43017E-01   -0.15752E+00   816   0.251E+00    0.454E+00
DAV:   4    -0.168271279739E+04    0.21433E-01   -0.22758E-01   712   0.101E+00    0.384E+00
DAV:   5    -0.168271837882E+04   -0.55814E-02   -0.28091E-02   704   0.382E-01    0.186E+00
DAV:   6    -0.168270863447E+04    0.97443E-02   -0.69129E-02   648   0.484E-01    0.257E-01
DAV:   7    -0.168270834666E+04    0.28782E-03   -0.97632E-03   768   0.210E-01    0.588E-01
DAV:   8    -0.168270833177E+04    0.14886E-04   -0.59019E-04   408   0.696E-02
   1 F= -.16827083E+04 E0= -.16827083E+04  d E =-.979840E-13

  free  energy   TOTEN  =     -1682.70833177 eV
  energy  without entropy=    -1682.70833177  energy(sigma->0) =    -1682.70833177

 k-point     1 :       0.2300    0.2700   -0.2500
  band No.  band energies     occupation
    279       2.4261      2.00000
    280       2.4706      2.00000
    281       2.4809      2.00000
    282       2.5152      2.00000
    283       2.5754      2.00000
    284       2.7059      2.00000
    285       4.6520      0.00000
    286       6.6220      0.00000
    287       7.0662      0.00000
    288       7.4367      0.00000
    289       7.5072      0.00000
    290       7.5372      0.00000
```

This single point took 2 min of wall time on 16 CPU cores. Its potentials at the atoms were these, and are compared with those of the old charge's relaxed cell. Its atoms are Li 1 to 24, O 25 to 71, Sr 72 to 83 and Th 84 to 95.

```
       1 -25.9515       2 -26.0371       3 -26.1174       4 -25.9846       5 -26.1750
       6 -25.9743       7 -25.8194       8 -26.1706       9 -25.8310      10 -25.9047
      11 -26.1185      12 -26.0049      13 -26.1006      14 -26.0431      15 -25.8031
      16 -25.8422      17 -25.8778      18 -25.9662      19 -25.8521      20 -26.1360
      21 -26.2044      22 -26.0641      23 -27.0579      24 -25.8371      25 -73.6355
      26 -73.7218      27 -73.6879      28 -73.7686      29 -73.5100      30 -74.0642
      31 -73.6245      32 -73.7115      33 -73.6036      34 -74.0337      35 -73.5218
      36 -73.6353      37 -74.0134      38 -73.4239      39 -74.4172      40 -74.4740
      41 -73.5921      42 -73.5789      43 -73.4650      44 -73.4979      45 -73.5081
      46 -73.5495      47 -73.5503      48 -73.5923      49 -73.6391      50 -73.7301
      51 -73.4509      52 -74.0119      53 -74.0645      54 -73.4182      55 -73.7480
      56 -73.6075      57 -73.5495      58 -73.7009      59 -73.8900      60 -73.5209
      61 -73.8457      62 -73.5214      63 -73.6492      64 -73.6045      65 -74.0432
      66 -73.6962      67 -74.2745      68 -73.7984      69 -73.7334      70 -74.2753
      71 -73.5758      72 -40.6179      73 -39.8041      74 -39.9823      75 -39.7930
      76 -39.7446      77 -39.7642      78 -39.9116      79 -39.8119      80 -39.7472
      81 -40.0394      82 -39.9176      83 -40.6371      84 -66.3546      85 -65.8436
      86 -65.5617      87 -65.6366      88 -65.7770      89 -65.6854      90 -65.5314
      91 -65.5414      92 -65.7938      93 -66.2530      94 -65.6650      95 -65.6196
```

Here p = −0.747, and C = 0.021 V with a scatter of 0.023 V, so the correction is 0.086 − 0.5147 × (0.253)² + 0.5147 × (1.253)² − (1.253)(0.021) − (+1)(0.044) = +0.792 eV. Charge +2 then relaxes by (−1682.7083 + (0.792)) − (−1683.2592 + (0.444)) = 0.90 eV.

At charge +1, with the atoms of charge +2, VASP ended with these iterations and levels, in eV.

```
       N       E                     dE             d eps       ncg     rms          rms(c)
...
DAV:  11    -0.167746681942E+04   -0.23517E-01   -0.21681E+00  1704   0.291E+00    0.781E+00
DAV:  12    -0.167746201453E+04    0.48049E-02   -0.18570E-01  1824   0.752E-01    0.432E+00
DAV:  13    -0.167743488375E+04    0.27131E-01   -0.10470E-01  1384   0.660E-01    0.366E+00
DAV:  14    -0.167743293540E+04    0.19483E-02   -0.82152E-02  1552   0.594E-01    0.103E+00
DAV:  15    -0.167743248745E+04    0.44795E-03   -0.92290E-03  1504   0.221E-01    0.305E-01
DAV:  16    -0.167743244234E+04    0.45113E-04   -0.63504E-04   816   0.680E-02
   1 F= -.16774324E+04 E0= -.16774324E+04  d E =-.750046E-35  mag=     1.0000

  free  energy   TOTEN  =     -1677.43244234 eV
  energy  without entropy=    -1677.43244234  energy(sigma->0) =    -1677.43244234

 spin component 1
 k-point     1 :       0.2300    0.2700   -0.2500
  band No.  band energies     occupation
    280       2.3409      1.00000
    281       2.3949      1.00000
    282       2.4063      1.00000
    283       2.5132      1.00000
    284       2.5586      1.00000
    285       6.0627      1.00000
    286       7.4451      0.00000
    287       7.4787      0.00000
    288       7.5162      0.00000
    289       7.5542      0.00000
    290       7.5693      0.00000
    291       7.6076      0.00000
 spin component 2
 k-point     1 :       0.2300    0.2700   -0.2500
  band No.  band energies     occupation
    279       2.3172      1.00000
    280       2.3444      1.00000
    281       2.4009      1.00000
    282       2.4111      1.00000
    283       2.5166      1.00000
    284       2.5731      1.00000
    285       7.3059      0.00000
    286       7.4510      0.00000
    287       7.5033      0.00000
    288       7.5379      0.00000
    289       7.5601      0.00000
    290       7.5966      0.00000
```

This single point took 2 min of wall time on 16 CPU cores. Its potentials at the atoms were these, and are compared with those of the old charge's relaxed cell. Its atoms are Li 1 to 24, O 25 to 71, Sr 72 to 83 and Th 84 to 95.

```
       1 -26.0979       2 -26.0671       3 -26.1988       4 -26.2175       5 -26.2284
       6 -26.1119       7 -26.2551       8 -26.0394       9 -26.2562      10 -26.1503
      11 -26.2288      12 -26.2353      13 -26.2624      14 -26.2514      15 -26.1538
      16 -26.1668      17 -26.0181      18 -26.0903      19 -26.0829      20 -26.1276
      21 -25.6246      22 -26.0237      23 -25.7848      24 -26.0374      25 -73.9160
      26 -73.7896      27 -73.7338      28 -73.6585      29 -73.8107      30 -73.4528
      31 -73.8645      32 -73.6011      33 -73.8586      34 -73.8678      35 -73.6546
      36 -73.8274      37 -73.9089      38 -73.7186      39 -73.6130      40 -73.7232
      41 -73.8433      42 -73.9090      43 -73.7708      44 -73.8549      45 -73.8283
      46 -73.7612      47 -73.9713      48 -73.8750      49 -73.8956      50 -73.9750
      51 -73.7427      52 -73.9389      53 -74.0073      54 -73.7323      55 -73.9419
      56 -73.8644      57 -73.7736      58 -73.8420      59 -73.6921      60 -73.8144
      61 -73.7044      62 -73.6957      63 -73.9157      64 -73.8670      65 -73.8703
      66 -73.4954      67 -73.5262      68 -73.7861      69 -73.5316      70 -73.5680
      71 -73.7973      72 -39.6380      73 -40.0138      74 -40.2265      75 -40.0818
      76 -40.0821      77 -40.0259      78 -40.1047      79 -40.0598      80 -40.0256
      81 -40.1004      82 -39.9615      83 -39.6873      84 -65.2145      85 -65.9014
      86 -65.8135      87 -65.7826      88 -65.9200      89 -65.8622      90 -65.9008
      91 -65.9140      92 -65.8282      93 -65.1867      94 -65.7856      95 -65.8003
```

Here p = −1.495, and C = −0.008 V with a scatter of 0.020 V, so the correction is 0.444 − 0.5147 × (0.505)² + 0.5147 × (−0.495)² − (−0.495)(−0.008) − (−1)(0.038) = +0.473 eV. Charge +1 then relaxes by (−1677.4324 + (0.473)) − (−1678.1059 + (0.086)) = 1.06 eV.

The level is the difference of the two formation energies, 3.21 − (0.38) = 2.82 eV above the valence band. Between the two relaxed structures the atoms move by ΔQ = √(Σ m Δr²) = 2.88 amu^½ Å, and the furthest by 0.20 Å. ΔQ counts only the supercell's atoms, so the frequency takes the relaxation energies E′ before any correction, 0.551 eV at charge +2 and 0.673 eV at +1. Taking that one coordinate as harmonic, ħω = ħ√(2E′)/ΔQ is then 23.5 and 26.0 meV. The Huang–Rhys factors, the corrected energies over those, are 38.2 and 40.7. An emission band's width is √(8 ln 2) S_g ħω_g √(coth(ħω_e/2kT)/S_e), where g is the state that it ends in and e the one that it starts from.

| The carrier comes from or goes to the | Zero-phonon line (eV) | Absorption (eV) | Emission (eV) | Width at 300 K (eV) |
|---|---|---|---|---|
| conduction band | 5.60 − 2.82 = 2.78 | 2.78 + 0.90 = 3.67 ± 0.04 | 2.78 − 1.06 = 1.72 ± 0.06 | 0.62 |
| valence band | 2.82 | 2.82 + 1.06 = 3.88 ± 0.06 | 2.82 − 0.90 = 1.93 ± 0.04 | 0.49 |

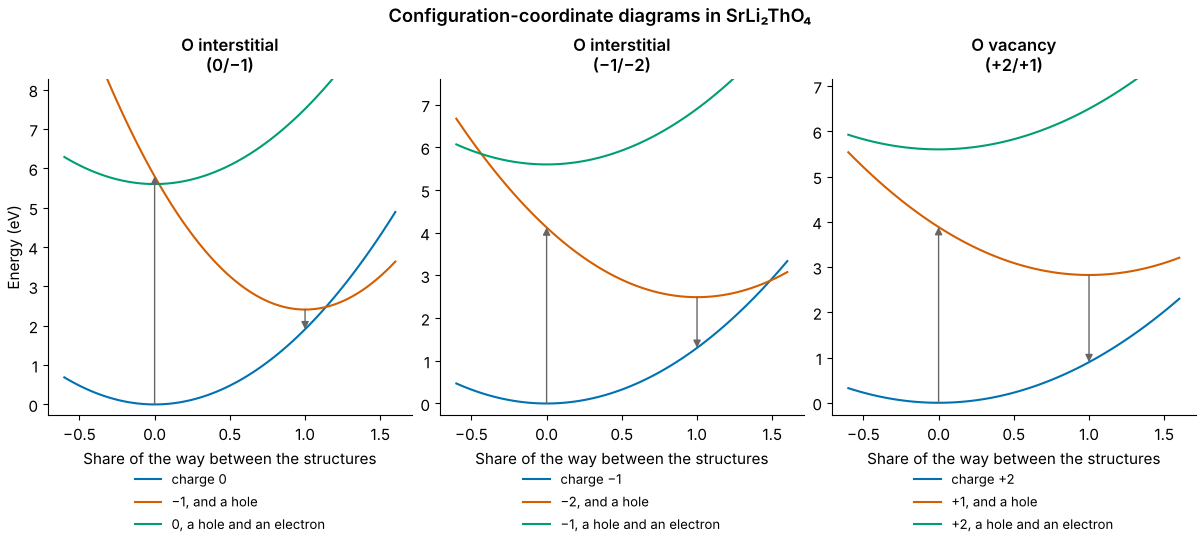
For three transitions that have a band shape, each charge state's energy along the straight line between the two relaxed structures, drawn as a parabola through its two calculated points. The arrow up is absorption of an electron from the valence band into the defect, and any arrow down is emission as a hole is caught. The green curve is the blue one raised by the gap.

### Limits

Only two points fix each parabola, so a large change of structure is described roughly. No transition's strength was calculated, nor the rate at which it would pass without light, so these are where bands would lie and not how bright they would be. An absorption above the gap would be hidden by the crystal's own. The error bars leave out the cell's size and the functional.
